# Simulated properties of Sc2Ti3Si3H30, polymorph S172

The nominal charges in Sc2Ti3Si3H30 are Sc +3, Ti +4, Si +4 and H -1. A structure search gave the polymorphs and their orderings their names. “The learned potential” is the interatomic potential of that search. These logs supplement a report on the compound, whose other calculations supply the inputs that aren't derived here.

S172, an ordered state, as relaxed in r²SCAN+rVV10 with no U, in fractional coordinates:
P1; a 3.242, b 5.067, c 27.778, α 85.8, β 88.6, γ 90.0
Sc 0.801 0.732 0.165
Sc 0.244 0.423 0.433
Ti 0.294 0.227 0.198
Ti 0.270 0.165 0.311
Ti 0.764 0.678 0.340
Si 0.782 0.944 0.252
Si 0.250 0.931 0.400
Si 0.781 0.460 0.256
H 0.760 0.373 0.577
H 0.299 0.847 0.649
H 0.156 0.795 0.766
H 0.021 0.737 0.878
H 0.936 0.762 0.086
H 0.457 0.309 0.936
H 0.163 0.958 0.640
H 0.477 0.267 0.807
H 0.318 0.265 0.064
H 0.403 0.919 0.521
H 0.762 0.043 0.349
H 0.303 0.525 0.153
H 0.270 0.805 0.308
H 0.700 0.762 0.086
H 0.802 0.263 0.162
H 0.885 0.452 0.593
H 0.725 0.419 0.707
H 0.588 0.357 0.823
H 0.328 0.210 0.925
H 0.783 0.790 0.976
H 0.910 0.842 0.864
H 0.610 0.327 0.693
H 0.049 0.897 0.750
H 0.735 0.402 0.475
H 0.246 0.930 0.541
H 0.752 0.434 0.392
H 0.303 0.965 0.153
H 0.261 0.464 0.350
H 0.898 0.682 0.989
H 0.329 0.267 0.037
Sc has 5 or 6 H at 1.97–2.29 Å (uncounted ones from 2.38); Ti has 4 or 6 H at 1.83–2.01 Å; Si has 0 or 2 H at 2.19 Å; H–H contacts of 0.74–0.76 Å; Ti–Ti contacts of 3.01 Å.
By those neighbours, the Sc polyhedra share edges with one another and form chains; the Ti polyhedra share corners and edges with one another and form chains and sheets; the Si polyhedra share corners with one another and form isolated groups and chains. All the bonds between cations and anions together form isolated groups and sheets.

A calculation below may use another cell or other axes, or relax the structure again.

## Powder patterns and thermal motion of polymorph S172

DFT here is VASP in r²SCAN+rVV10.

The phonons here are calculated in the learned interatomic potential that was used for the structure search.

A powder pattern is how a laboratory would recognise the phase. The lines' places follow from the cell by Bragg's law, λ = 2d sin θ, and their strengths from the structure factor F = Σ f·exp(−2π² g·U·g)·exp(2πi g·r), summed over the atoms. Here g is the reciprocal vector of length 1/d, r an atom's place, U its tensor of mean square displacements, and f its scattering strength. For X-rays f starts at the atomic number and falls with sin θ/λ, and for neutrons it's a fixed length, which doesn't grow with the atomic number. Both come from standard tables for neutral, natural atoms. The wavelength is set to λ = 1.5406 Å (copper Kα₁) throughout.

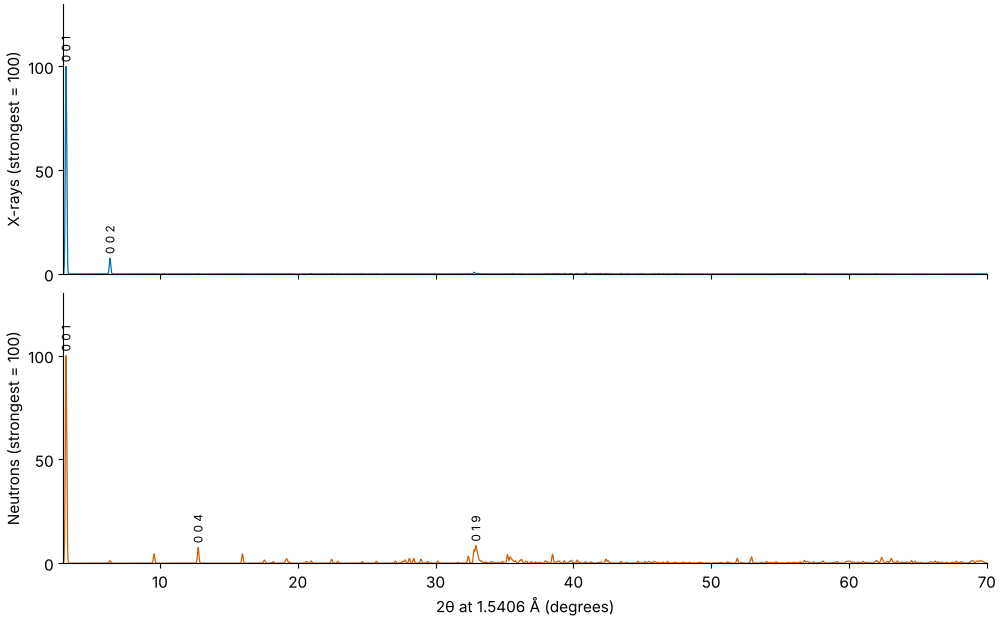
The calculated powder pattern of S172, for X-rays (top) and neutrons (bottom). Lines are given a full width of 0.12°, and some strong peaks are labelled, in the conventional cell of S172, by the reflection that adds the most at their top.

### Polymorph S172

DFT's static cell, in P1, has a = 3.242, b = 5.067 and c = 27.778 Å, with α = 85.8°, β = 88.6° and γ = 90.0°. No thermal expansion could be calculated for it, so that cell is used, and a warm sample's lines would shift.

Its harmonic phonons in the learned potential aren't all real as interpolated, so no thermal factors are applied, and the lines at high angles are too strong.

#### The strongest X-ray line, worked through

For 0 0 1, d = 27.6945 Å, so 2θ = 3.19° and sin θ/λ = 0.0181 per Å. Each element's sum is over its atoms in the calculated cell of 38, and holds their phases.

| Element | f (electrons) | Sum, real part | Imaginary part |
| --- | --- | --- | --- |
| H | 0.99 | 2.525 | −3.749 |
| Si | 13.92 | −0.862 | 2.589 |
| Sc | 20.87 | −0.403 | 1.271 |
| Ti | 21.88 | −0.589 | 2.719 |

Adding f times each sum gives |F| = 122.3 electrons. The line's strength is |F|² times the number of equivalent reflections, 2, times the Lorentz and polarisation factor (1 + cos²2θ)/(sin²θ·cos θ) = 2582.2. Neutrons have the same form without the factor 1 + cos²2θ.

#### Lines

From 2θ = 3.1° to 70°, 39 distinct reflections reach 1% of the strongest for X-rays or for neutrons. Reflections that overlap are listed apart.

| h k l | d (Å) | 2θ (°) | Equivalents | X-ray F (electrons) | X-ray strength (strongest = 100) | Neutron F (fm) | Neutron strength (strongest = 100) |
| --- | --- | --- | --- | --- | --- | --- | --- |
| 0 0 1 | 27.6945 | 3.19 | 2 | 122.3 | 100.0 | 34.9 | 100.0 |
| 0 0 2 | 13.8473 | 6.38 | 2 | 67.5 | 7.6 | 7.7 | 1.2 |
| 0 0 3 | 9.2315 | 9.57 | 2 | 11.1 | 0.1 | 21.9 | 4.4 |
| 0 0 4 | 6.9236 | 12.78 | 2 | 22.9 | 0.2 | 38.3 | 7.6 |
| 0 0 5 | 5.5389 | 15.99 | 2 | 22.1 | 0.1 | 36.5 | 4.4 |
| 0 1 1 | 5.0367 | 17.59 | 2 | 5.4 | 0.0 | 20.7 | 1.2 |
| 0 1 −2 | 4.6380 | 19.12 | 2 | 16.9 | 0.1 | 20.8 | 1.0 |
| 0 0 6 | 4.6158 | 19.21 | 2 | 11.1 | 0.0 | 28.6 | 1.9 |
| 0 1 4 | 4.2326 | 20.97 | 2 | 39.3 | 0.2 | 23.7 | 1.1 |
| 0 0 7 | 3.9564 | 22.45 | 2 | 30.0 | 0.1 | 32.0 | 1.8 |
| 0 1 −6 | 3.2894 | 27.09 | 2 | 26.1 | 0.1 | 29.1 | 1.0 |
| 1 0 −1 | 3.2096 | 27.77 | 2 | 25.6 | 0.1 | 37.0 | 1.6 |
| 1 0 2 | 3.1731 | 28.10 | 2 | 30.3 | 0.1 | 45.0 | 2.2 |
| 1 0 −2 | 3.1382 | 28.42 | 2 | 30.7 | 0.1 | 45.4 | 2.2 |
| 1 0 3 | 3.0819 | 28.95 | 2 | 27.3 | 0.1 | 42.3 | 1.9 |
| 0 1 −8 | 2.7626 | 32.38 | 2 | 45.5 | 0.1 | 60.4 | 3.1 |
| 1 −1 0 | 2.7297 | 32.78 | 2 | 69.6 | 0.3 | 58.3 | 2.8 |
| 1 1 1 | 2.7292 | 32.79 | 2 | 69.3 | 0.3 | 61.1 | 3.1 |
| 0 1 9 | 2.7186 | 32.92 | 2 | 14.4 | 0.0 | 93.6 | 7.2 |
| 1 −1 1 | 2.7116 | 33.01 | 2 | 58.4 | 0.2 | 64.7 | 3.4 |
| 1 1 2 | 2.7060 | 33.08 | 2 | 38.8 | 0.1 | 55.3 | 2.5 |
| 1 1 −1 | 2.6971 | 33.19 | 2 | 50.7 | 0.1 | 36.6 | 1.1 |
| 0 1 −9 | 2.5462 | 35.22 | 2 | 53.1 | 0.1 | 74.9 | 4.1 |
| 0 2 1 | 2.5329 | 35.41 | 2 | 38.6 | 0.1 | 60.8 | 2.7 |
| 0 2 0 | 2.5264 | 35.50 | 2 | 20.2 | 0.0 | 39.9 | 1.1 |
| 0 1 10 | 2.5077 | 35.78 | 2 | 35.4 | 0.1 | 39.4 | 1.1 |
| 1 0 −7 | 2.4770 | 36.24 | 2 | 25.3 | 0.0 | 50.1 | 1.7 |
| 1 0 −8 | 2.3370 | 38.49 | 2 | 56.9 | 0.1 | 83.8 | 4.3 |
| 0 2 6 | 2.2883 | 39.34 | 2 | 71.1 | 0.2 | 44.0 | 1.2 |
| 1 0 9 | 2.2598 | 39.86 | 2 | 70.1 | 0.2 | 48.2 | 1.4 |
| 0 2 −5 | 2.2372 | 40.28 | 2 | 78.3 | 0.2 | 51.0 | 1.5 |
| 1 0 10 | 2.1318 | 42.37 | 2 | 69.3 | 0.2 | 58.1 | 1.8 |
| 1 −1 8 | 2.1242 | 42.52 | 2 | 43.5 | 0.1 | 47.3 | 1.2 |
| −1 2 8 | 1.7607 | 51.89 | 2 | 15.6 | 0.0 | 75.5 | 2.1 |
| 1 2 −7 | 1.7284 | 52.93 | 2 | 16.1 | 0.0 | 86.8 | 2.7 |
| 1 −3 0 | 1.4954 | 62.01 | 2 | 42.8 | 0.0 | 61.4 | 1.1 |
| 1 1 −15 | 1.4874 | 62.38 | 2 | 16.3 | 0.0 | 79.7 | 1.8 |
| 0 3 −8 | 1.4725 | 63.08 | 2 | 18.9 | 0.0 | 70.9 | 1.4 |
| −1 1 18 | 1.3513 | 69.51 | 2 | 12.1 | 0.0 | 73.1 | 1.3 |

### Limits

Texture, absorption, anomalous scattering and diffuse scattering are left out. The peaks' angles have no error bar, since the learned potential's relaxed structure is too far from DFT's for their lines to be compared. No thermal factors or expansion could be calculated for S172, since too many of its interpolated phonons in the learned potential are imaginary. Ordinary hydrogen gives neutrons a large incoherent background, and the deuteride's strengths would differ.

## Fermi surface and conduction of Sc2Ti3Si3H30 (S172)

The bands are VASP's, in r²SCAN, with a Hubbard U where the polymorph has one.

The values are those of state S172, which stands for the polymorph.

The cell, in Å, is the one relaxed in r²SCAN+rVV10, with 38 atoms. Tensors are in its Cartesian frame.

```
    3.2418     0.0002     0.0017
    0.0016     5.0666    -0.0002
    0.6763     2.0460    27.6948
```

The density was found in r²SCAN without spin polarisation or U, in VASP, with plane waves to 500 eV on a 10×6×2 mesh. The levels were then calculated on a 20×14×4 mesh, at 564 distinct points, and BoltzTraP2's Fourier series carried them to a 165×99×21 one. All that took 4224 s on 16 CPUs (AMD EPYC). These are the levels of the 7 bands that come nearest to the Fermi level, in eV from VASP's value of it, at the 120 points where one is nearest.

| k | Band 47 | Band 48 | Band 49 | Band 50 | Band 51 | Band 52 | Band 53 |
| --- | --- | --- | --- | --- | --- | --- | --- |
| (0, 0.429, 0) | −0.647 | −0.240 | 0.000 | 0.025 | 0.478 | 0.495 | 0.814 |
| (0, 0.429, 0.25) | −0.647 | −0.240 | 0.000 | 0.025 | 0.478 | 0.495 | 0.814 |
| (0, −0.429, 0.25) | −0.647 | −0.240 | 0.000 | 0.025 | 0.478 | 0.495 | 0.814 |
| (0, 0.429, 0.5) | −0.647 | −0.240 | 0.000 | 0.025 | 0.478 | 0.495 | 0.814 |
| (0.3, 0, 0) | −1.763 | −1.611 | −1.250 | −0.576 | 0.014 | 1.117 | 1.210 |
| (0.3, 0, 0.25) | −1.763 | −1.611 | −1.250 | −0.576 | 0.014 | 1.117 | 1.210 |
| (−0.3, 0, 0.25) | −1.763 | −1.611 | −1.250 | −0.576 | 0.014 | 1.117 | 1.210 |
| (0.3, 0, 0.5) | −1.763 | −1.611 | −1.250 | −0.576 | 0.014 | 1.117 | 1.210 |
| (0, 0.5, 0) | −0.600 | −0.179 | −0.064 | −0.022 | 0.438 | 0.471 | 0.831 |
| (0, 0.5, 0.25) | −0.600 | −0.179 | −0.064 | −0.022 | 0.438 | 0.471 | 0.831 |
| (0, 0.5, 0.5) | −0.600 | −0.179 | −0.064 | −0.022 | 0.438 | 0.471 | 0.831 |
| (0.3, 0.071, 0) | −1.793 | −1.589 | −1.262 | −0.558 | 0.023 | 1.005 | 1.221 |
| (−0.3, 0.071, 0) | −1.794 | −1.587 | −1.263 | −0.558 | 0.023 | 1.004 | 1.222 |
| (0.3, 0.071, 0.25) | −1.793 | −1.588 | −1.262 | −0.558 | 0.023 | 1.005 | 1.221 |
| (−0.3, 0.071, 0.25) | −1.794 | −1.587 | −1.263 | −0.558 | 0.023 | 1.004 | 1.222 |
| (0.3, −0.071, 0.25) | −1.794 | −1.587 | −1.263 | −0.558 | 0.023 | 1.004 | 1.222 |
| (−0.3, −0.071, 0.25) | −1.793 | −1.589 | −1.262 | −0.558 | 0.023 | 1.005 | 1.221 |
| (0.3, 0.071, 0.5) | −1.793 | −1.589 | −1.262 | −0.558 | 0.023 | 1.005 | 1.221 |
| (−0.3, 0.071, 0.5) | −1.794 | −1.587 | −1.263 | −0.558 | 0.023 | 1.004 | 1.222 |
| (0.05, 0.5, 0) | −0.627 | −0.303 | −0.208 | 0.026 | 0.344 | 0.458 | 0.820 |
| (0.1, 0.5, 0) | −0.756 | −0.594 | −0.446 | 0.026 | 0.097 | 0.500 | 0.921 |
| (0.05, 0.5, 0.25) | −0.627 | −0.303 | −0.208 | 0.026 | 0.344 | 0.458 | 0.820 |
| (0.1, 0.5, 0.25) | −0.756 | −0.594 | −0.446 | 0.026 | 0.097 | 0.500 | 0.921 |
| (−0.1, 0.5, 0.25) | −0.756 | −0.594 | −0.446 | 0.026 | 0.097 | 0.500 | 0.921 |
| (−0.05, 0.5, 0.25) | −0.627 | −0.303 | −0.208 | 0.026 | 0.344 | 0.458 | 0.820 |
| (0.05, 0.5, 0.5) | −0.627 | −0.303 | −0.208 | 0.026 | 0.344 | 0.458 | 0.820 |
| (0.1, 0.5, 0.5) | −0.756 | −0.594 | −0.446 | 0.026 | 0.097 | 0.500 | 0.921 |
| (−0.05, 0.286, 0) | −0.766 | −0.526 | −0.028 | 0.399 | 0.465 | 0.658 | 0.808 |
| (−0.05, 0.286, 0.25) | −0.766 | −0.526 | −0.028 | 0.399 | 0.465 | 0.658 | 0.808 |
| (0.05, −0.286, 0.25) | −0.766 | −0.526 | −0.028 | 0.399 | 0.465 | 0.658 | 0.808 |
| (−0.05, 0.286, 0.5) | −0.766 | −0.526 | −0.028 | 0.399 | 0.465 | 0.658 | 0.808 |
| (0.05, 0.286, 0) | −0.766 | −0.526 | −0.029 | 0.400 | 0.464 | 0.658 | 0.809 |
| (0.35, 0.357, 0) | −1.922 | −1.522 | −1.307 | −0.506 | −0.029 | 0.413 | 0.681 |
| (−0.35, 0.357, 0) | −1.922 | −1.521 | −1.306 | −0.506 | −0.029 | 0.413 | 0.680 |
| (0.5, 0.5, 0) | −1.864 | −1.625 | −0.862 | −0.633 | 0.029 | 0.388 | 0.664 |
| (0.05, 0.286, 0.25) | −0.766 | −0.526 | −0.029 | 0.400 | 0.464 | 0.658 | 0.809 |
| (0.35, 0.357, 0.25) | −1.922 | −1.522 | −1.307 | −0.506 | −0.029 | 0.413 | 0.681 |
| (−0.35, 0.357, 0.25) | −1.922 | −1.521 | −1.306 | −0.506 | −0.029 | 0.413 | 0.680 |
| (0.5, 0.5, 0.25) | −1.864 | −1.625 | −0.862 | −0.633 | 0.029 | 0.388 | 0.664 |
| (0.35, −0.357, 0.25) | −1.922 | −1.521 | −1.306 | −0.507 | −0.029 | 0.413 | 0.680 |
| (−0.35, −0.357, 0.25) | −1.922 | −1.522 | −1.307 | −0.506 | −0.029 | 0.413 | 0.681 |
| (−0.05, −0.286, 0.25) | −0.766 | −0.525 | −0.029 | 0.400 | 0.464 | 0.658 | 0.809 |
| (0.05, 0.286, 0.5) | −0.766 | −0.525 | −0.029 | 0.400 | 0.464 | 0.658 | 0.809 |
| (0.35, 0.357, 0.5) | −1.922 | −1.522 | −1.307 | −0.506 | −0.029 | 0.413 | 0.681 |
| (−0.35, 0.357, 0.5) | −1.922 | −1.521 | −1.306 | −0.506 | −0.029 | 0.413 | 0.680 |
| (0.5, 0.5, 0.5) | −1.864 | −1.625 | −0.862 | −0.633 | 0.029 | 0.388 | 0.664 |
| (0, 0.214, 0) | −0.660 | −0.462 | −0.032 | 0.574 | 0.595 | 0.705 | 0.736 |
| (0, 0.286, 0) | −0.715 | −0.409 | 0.032 | 0.382 | 0.570 | 0.729 | 0.735 |
| (0.4, 0.5, 0) | −1.837 | −1.539 | −0.964 | −0.495 | 0.032 | 0.301 | 0.429 |
| (0, 0.214, 0.25) | −0.660 | −0.462 | −0.032 | 0.574 | 0.595 | 0.705 | 0.736 |
| (0, 0.286, 0.25) | −0.715 | −0.409 | 0.032 | 0.382 | 0.570 | 0.729 | 0.736 |
| (0.4, 0.5, 0.25) | −1.837 | −1.539 | −0.964 | −0.495 | 0.032 | 0.301 | 0.429 |
| (−0.4, 0.5, 0.25) | −1.837 | −1.539 | −0.964 | −0.495 | 0.032 | 0.301 | 0.429 |
| (0, −0.286, 0.25) | −0.715 | −0.409 | 0.032 | 0.382 | 0.570 | 0.729 | 0.736 |
| (0, −0.214, 0.25) | −0.660 | −0.462 | −0.032 | 0.574 | 0.595 | 0.705 | 0.736 |
| (0, 0.214, 0.5) | −0.660 | −0.462 | −0.032 | 0.574 | 0.595 | 0.705 | 0.736 |
| (0, 0.286, 0.5) | −0.715 | −0.409 | 0.032 | 0.382 | 0.570 | 0.729 | 0.735 |
| (0.4, 0.5, 0.5) | −1.837 | −1.539 | −0.964 | −0.495 | 0.032 | 0.301 | 0.429 |
| (0.45, 0.5, 0) | −1.860 | −1.600 | −0.908 | −0.570 | 0.034 | 0.335 | 0.529 |
| (0.45, 0.5, 0.25) | −1.860 | −1.600 | −0.908 | −0.570 | 0.034 | 0.335 | 0.529 |
| (−0.45, 0.5, 0.25) | −1.860 | −1.600 | −0.908 | −0.570 | 0.034 | 0.335 | 0.529 |
| (0.45, 0.5, 0.5) | −1.860 | −1.600 | −0.908 | −0.570 | 0.034 | 0.335 | 0.529 |
| (0.35, 0.429, 0) | −1.771 | −1.475 | −1.107 | −0.511 | 0.037 | 0.363 | 0.503 |
| (0.35, 0.429, 0.25) | −1.771 | −1.475 | −1.107 | −0.511 | 0.037 | 0.363 | 0.503 |
| (−0.35, −0.429, 0.25) | −1.771 | −1.475 | −1.107 | −0.511 | 0.037 | 0.363 | 0.503 |
| (0.35, 0.429, 0.5) | −1.771 | −1.475 | −1.107 | −0.511 | 0.037 | 0.363 | 0.503 |
| (−0.35, 0.429, 0) | −1.772 | −1.475 | −1.105 | −0.512 | 0.038 | 0.362 | 0.502 |
| (0.2, 0.5, 0) | −1.305 | −1.166 | −0.698 | −0.550 | 0.038 | 0.651 | 0.952 |
| (−0.35, 0.429, 0.25) | −1.772 | −1.475 | −1.105 | −0.512 | 0.038 | 0.362 | 0.502 |
| (0.2, 0.5, 0.25) | −1.305 | −1.166 | −0.698 | −0.550 | 0.038 | 0.651 | 0.952 |
| (−0.2, 0.5, 0.25) | −1.305 | −1.166 | −0.698 | −0.550 | 0.038 | 0.651 | 0.952 |
| (0.35, −0.429, 0.25) | −1.772 | −1.475 | −1.105 | −0.512 | 0.038 | 0.362 | 0.502 |
| (−0.35, 0.429, 0.5) | −1.772 | −1.475 | −1.105 | −0.512 | 0.038 | 0.362 | 0.502 |
| (0.2, 0.5, 0.5) | −1.305 | −1.166 | −0.698 | −0.550 | 0.038 | 0.651 | 0.952 |
| (0.15, 0.5, 0) | −1.063 | −0.953 | −0.591 | −0.245 | 0.041 | 0.582 | 1.007 |
| (−0.15, 0.5, 0.25) | −1.063 | −0.953 | −0.591 | −0.245 | 0.041 | 0.582 | 1.007 |
| (0.15, 0.5, 0.25) | −1.063 | −0.953 | −0.591 | −0.245 | 0.042 | 0.582 | 1.007 |
| (0.15, 0.5, 0.5) | −1.063 | −0.953 | −0.591 | −0.245 | 0.042 | 0.582 | 1.007 |
| (−0.05, 0.357, 0) | −0.752 | −0.457 | −0.049 | 0.235 | 0.413 | 0.563 | 0.816 |
| (−0.05, 0.357, 0.25) | −0.753 | −0.457 | −0.049 | 0.235 | 0.413 | 0.563 | 0.816 |
| (0.05, −0.357, 0.25) | −0.753 | −0.457 | −0.049 | 0.235 | 0.413 | 0.563 | 0.816 |
| (−0.05, 0.357, 0.5) | −0.753 | −0.457 | −0.049 | 0.235 | 0.413 | 0.563 | 0.816 |
| (0.3, 0.143, 0) | −1.860 | −1.542 | −1.289 | −0.515 | 0.050 | 0.827 | 1.174 |
| (−0.3, 0.143, 0) | −1.860 | −1.540 | −1.290 | −0.515 | 0.050 | 0.827 | 1.174 |
| (0.05, 0.357, 0) | −0.753 | −0.456 | −0.050 | 0.235 | 0.412 | 0.563 | 0.817 |
| (0.25, 0.5, 0) | −1.405 | −1.247 | −0.839 | −0.689 | 0.050 | 0.684 | 0.763 |
| (0.3, 0.143, 0.25) | −1.860 | −1.542 | −1.289 | −0.515 | 0.050 | 0.827 | 1.174 |
| (−0.3, 0.143, 0.25) | −1.860 | −1.540 | −1.290 | −0.515 | 0.050 | 0.827 | 1.174 |
| (0.05, 0.357, 0.25) | −0.753 | −0.456 | −0.050 | 0.235 | 0.412 | 0.563 | 0.817 |
| (0.25, 0.5, 0.25) | −1.405 | −1.247 | −0.839 | −0.689 | 0.050 | 0.684 | 0.763 |
| (−0.25, 0.5, 0.25) | −1.405 | −1.247 | −0.839 | −0.689 | 0.050 | 0.684 | 0.763 |
| (−0.05, −0.357, 0.25) | −0.753 | −0.456 | −0.050 | 0.235 | 0.412 | 0.563 | 0.817 |
| (0.3, −0.143, 0.25) | −1.860 | −1.540 | −1.290 | −0.515 | 0.050 | 0.827 | 1.174 |
| (−0.3, −0.143, 0.25) | −1.860 | −1.542 | −1.289 | −0.515 | 0.050 | 0.827 | 1.174 |
| (0.3, 0.143, 0.5) | −1.860 | −1.542 | −1.289 | −0.515 | 0.050 | 0.827 | 1.174 |
| (−0.3, 0.143, 0.5) | −1.860 | −1.540 | −1.290 | −0.515 | 0.050 | 0.827 | 1.174 |
| (0.05, 0.357, 0.5) | −0.753 | −0.456 | −0.050 | 0.235 | 0.412 | 0.563 | 0.817 |
| (0.25, 0.5, 0.5) | −1.405 | −1.247 | −0.839 | −0.689 | 0.050 | 0.684 | 0.763 |
| (0.1, 0.429, 0) | −0.801 | −0.698 | −0.334 | 0.055 | 0.154 | 0.518 | 0.926 |
| (−0.1, 0.429, 0) | −0.800 | −0.699 | −0.333 | 0.055 | 0.154 | 0.517 | 0.925 |
| (0.1, 0.429, 0.25) | −0.801 | −0.699 | −0.334 | 0.055 | 0.154 | 0.518 | 0.926 |
| (−0.1, 0.429, 0.25) | −0.800 | −0.699 | −0.333 | 0.055 | 0.154 | 0.517 | 0.925 |
| (0.1, −0.429, 0.25) | −0.800 | −0.699 | −0.333 | 0.055 | 0.154 | 0.517 | 0.925 |
| (−0.1, −0.429, 0.25) | −0.801 | −0.698 | −0.334 | 0.055 | 0.154 | 0.518 | 0.926 |
| (0.1, 0.429, 0.5) | −0.801 | −0.698 | −0.334 | 0.055 | 0.154 | 0.518 | 0.926 |
| (−0.1, 0.429, 0.5) | −0.800 | −0.699 | −0.333 | 0.055 | 0.154 | 0.517 | 0.925 |
| (0, 0.357, 0) | −0.710 | −0.332 | 0.059 | 0.165 | 0.515 | 0.628 | 0.771 |
| (0, 0.357, 0.25) | −0.710 | −0.333 | 0.059 | 0.165 | 0.515 | 0.628 | 0.771 |
| (0, −0.357, 0.25) | −0.710 | −0.333 | 0.059 | 0.165 | 0.515 | 0.628 | 0.771 |
| (0, 0.357, 0.5) | −0.710 | −0.333 | 0.059 | 0.165 | 0.515 | 0.628 | 0.771 |
| (0.35, 0.5, 0) | −1.743 | −1.465 | −0.972 | −0.536 | 0.062 | 0.367 | 0.425 |
| (0.35, 0.5, 0.25) | −1.743 | −1.465 | −0.972 | −0.536 | 0.062 | 0.367 | 0.425 |
| (−0.35, 0.5, 0.25) | −1.743 | −1.465 | −0.972 | −0.536 | 0.062 | 0.367 | 0.425 |
| (0.35, 0.5, 0.5) | −1.743 | −1.465 | −0.972 | −0.536 | 0.062 | 0.367 | 0.425 |
| (−0.4, 0.429, 0) | −1.858 | −1.538 | −1.078 | −0.507 | −0.065 | 0.424 | 0.457 |
| (−0.4, 0.429, 0.25) | −1.858 | −1.538 | −1.078 | −0.507 | −0.065 | 0.424 | 0.457 |
| (0.4, −0.429, 0.25) | −1.858 | −1.538 | −1.078 | −0.507 | −0.065 | 0.424 | 0.457 |
| (−0.4, 0.429, 0.5) | −1.858 | −1.538 | −1.078 | −0.507 | −0.065 | 0.424 | 0.457 |
| (−0.05, 0.214, 0) | −0.728 | −0.572 | −0.067 | 0.447 | 0.577 | 0.718 | 0.807 |
| (0.4, 0.429, 0) | −1.858 | −1.538 | −1.079 | −0.506 | −0.067 | 0.423 | 0.459 |

For the density VASP printed:

```
       N       E                     dE             d eps       ncg     rms          rms(c)
DAV:   1    -0.209896159501E+03   -0.20990E+03   -0.50306E+00 18880   0.130E+01    0.350E+00
DAV:   2    -0.212940936073E+03   -0.30448E+01   -0.31615E+01 21480   0.178E+01    0.117E+01
DAV:   3    -0.209166861108E+03    0.37741E+01   -0.21281E+01 20672   0.158E+01    0.326E+00
DAV:   4    -0.209252283658E+03   -0.85423E-01   -0.58410E-01 20904   0.445E+00    0.194E+00
DAV:   5    -0.209247740970E+03    0.45427E-02   -0.10136E-01 20832   0.204E+00    0.147E+00
DAV:   6    -0.209250404052E+03   -0.26631E-02   -0.10195E-01 21024   0.246E+00    0.868E-01
DAV:   7    -0.209238135098E+03    0.12269E-01   -0.56628E-02 19920   0.208E+00    0.450E-01
DAV:   8    -0.209236206191E+03    0.19289E-02   -0.10729E-02 21064   0.667E-01    0.180E-01
DAV:   9    -0.209235610355E+03    0.59584E-03   -0.18417E-03 20848   0.268E-01    0.733E-02
DAV:  10    -0.209235412089E+03    0.19827E-03   -0.42132E-04 18408   0.131E-01    0.350E-02
DAV:  11    -0.209235299652E+03    0.11244E-03   -0.14791E-04 17488   0.104E-01    0.150E-02
DAV:  12    -0.209235282626E+03    0.17025E-04   -0.86053E-05 14408   0.585E-02    0.969E-03
DAV:  13    -0.209235266559E+03    0.16067E-04   -0.21680E-05 12032   0.424E-02    0.467E-03
DAV:  14    -0.209235263024E+03    0.35355E-05   -0.19146E-05 12016   0.357E-02
   1 F= -.20923526E+03 E0= -.20922664E+03  d E =-.172400E-01
```

### The Fermi surface

Counting the electrons on the fine mesh at 300 K puts the Fermi level −36 meV from VASP's. The sheets are:

| Band | Share of the zone filled | States per eV and cell | Speed (10⁶ m/s) | Width (eV) |
| --- | --- | --- | --- | --- |
| 49 | 0.957 | 1.09 | 0.20 | 1.57 |
| 50 | 0.741 | 0.897 | 0.39 | 1.81 |
| 51 | 0.302 | 1.35 | 0.32 | 1.33 |

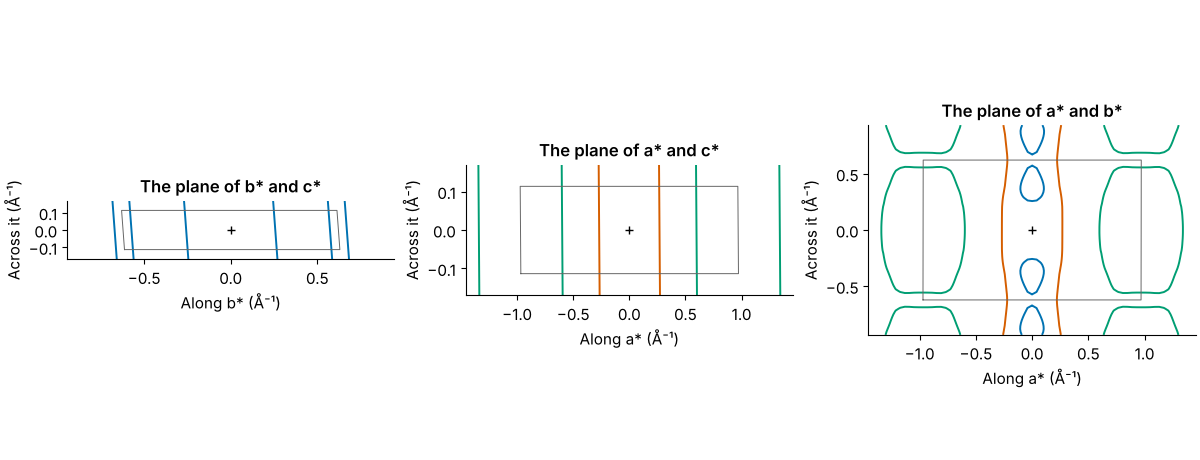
The Fermi surface of Sc2Ti3Si3H30 (S172), cut by three planes through Γ, which the cross marks. The grey outline is one cell of the reciprocal lattice, whose a*, b* and c* lie along the Cartesian directions (1.00, 0.00, −0.02), (0.00, 1.00, −0.07) and (0.00, 0.00, 1.00). A long, thin plane is stretched, so its two axes have different scales. Colours tell the bands apart.

### Conduction

With one time τ between collisions, σ/τ = e² ∑ vv (−∂f/∂E) over a unit volume. At 300 K, in 10¹⁹ S/(m s), it is:

```
    9.486     0.003     0.005
    0.003     1.752     0.000
    0.005     0.000     0.000
```

Each principal value gives a plasma energy ħ√(σ/τε₀). With one free path λ instead, σ/λ is the same sum with each term over its speed. In 10¹⁴ S/m² it is:

```
    2.529     0.001     0.001
    0.001     0.765     0.000
    0.001     0.000     0.000
```

3 bands cross the Fermi level, with 0.088 states per eV and atom and a root mean square speed of 0.31×10⁶ m/s. The unscreened plasma energies along the principal axes are under 0.01, 0.93 and 2.2 eV. The product of the resistivity and the free path is 91×10⁻¹⁶ Ω m², the inverse of the mean σ/λ, which is for grains side by side.

| T (K) | Fermi level (meV) | States per eV and atom | σ/τ (S/(m s)) | σ/τ on the coarser mesh | S (μV/K) | S on the coarser mesh |
| --- | --- | --- | --- | --- | --- | --- |
| 300 | −36 | 0.0878 | 3.75×10¹⁹ | 3.41×10¹⁹ | +6.6 | +11.3 |
| 600 | −38 | 0.0919 | 3.71×10¹⁹ | 3.44×10¹⁹ | +7.8 | +13.9 |
| 900 | −38 | 0.0919 | 3.70×10¹⁹ | 3.46×10¹⁹ | +8.3 | +15.8 |

### Limits

The crystal conducts over twenty times worse along (0.00, 0.00, 1.00) than across it, so band transport hardly applies that way. A mesh twice as coarse, on the same density, changes the mean σ/τ by 9%, and a Fourier series smooths the places where bands cross. Spin–orbit coupling is left out. The time between collisions wasn't calculated, since that needs the coupling to phonons, so no resistivity is predicted. One time for all carriers often gives a metal's Seebeck coefficient the wrong sign.
